# Simulated properties of Sn2B2OF8, polymorph S11

The nominal charges in Sn2B2OF8 are Sn +2, B +3, O -2 and F -1. A structure search gave the polymorphs and their orderings their names. “The learned potential” is the interatomic potential of that search. These logs supplement a report on the compound, whose other calculations supply the inputs that aren't derived here.

S11, an ordered state, as relaxed in r²SCAN+rVV10 with no U, in fractional coordinates:
P1; a 4.597, b 6.757, c 22.401, α 89.8, β 84.2, γ 76.5
Sn 0.555 0.786 0.083
Sn 0.101 0.348 0.120
Sn 0.017 0.330 0.332
Sn 0.646 0.891 0.366
Sn 0.591 0.887 0.569
Sn 0.195 0.462 0.618
Sn 0.931 0.233 0.836
Sn 0.555 0.799 0.875
B 0.701 0.075 0.231
B 0.587 0.720 0.243
B 0.260 0.615 0.476
B 0.134 0.270 0.491
B 0.612 0.976 0.738
B 0.506 0.621 0.750
B 0.165 0.525 0.984
B 0.041 0.173 0.996
O 0.117 0.354 0.019
O 0.664 0.901 0.265
O 0.218 0.450 0.512
O 0.573 0.805 0.774
F 0.754 0.035 0.169
F 0.026 0.669 0.107
F 0.620 0.469 0.108
F 0.902 0.090 0.046
F 0.847 0.569 0.223
F 0.401 0.763 0.196
F 0.456 0.244 0.242
F 0.415 0.589 0.002
F 0.308 0.569 0.414
F 0.611 0.210 0.354
F 0.174 0.017 0.356
F 0.439 0.641 0.293
F 0.390 0.119 0.468
F 0.935 0.313 0.447
F 0.912 0.698 0.994
F 0.959 0.138 0.249
F 0.672 0.919 0.676
F 0.171 0.771 0.597
F 0.731 0.581 0.600
F 0.998 0.188 0.542
F 0.763 0.487 0.722
F 0.282 0.664 0.711
F 0.366 0.143 0.745
F 0.519 0.681 0.492
F 0.211 0.484 0.923
F 0.521 0.117 0.859
F 0.084 0.920 0.862
F 0.403 0.523 0.802
F 0.301 0.026 0.973
F 0.845 0.218 0.951
F 0.015 0.790 0.485
F 0.867 0.043 0.754
Sn has 3 to 5 O/F at 2.12–2.59 Å (uncounted ones from 2.62); B has 4 O/F at 1.39–1.46 Å.
By those neighbours, the Sn polyhedra share corners and edges with one another and form isolated groups and chains; the B polyhedra share corners with one another and form isolated groups. All the bonds between cations and anions together form sheets.

A calculation below may use another cell or other axes, or relax the structure again.

## Inelastic neutron scattering of polymorph S11

The phonons here are calculated in the learned interatomic potential that was used for the structure search.

A neutron that creates a phonon loses that phonon's energy, so the scattering at each momentum transfer Q maps the spectrum. For one mode of angular frequency ω and eigenvector e, the strength is |Σ b·exp(−Q·U·Q/2)·(Q·e)/√m|²·(n + 1)·ħ/(2ω). Σ runs over the primitive cell's N atoms, b is the natural element's coherent scattering length in pymatgen's table, U the atom's mean square displacement, m its mass and n the mode's occupation. The dynamical matrix is taken at Q with the atoms' positions in its phases, so e already holds the phase factor through which the atoms interfere. S(Q, E) is the sum of the strengths in an energy bin, averaged over the directions of Q, and divided by N and by the bin's width. Modes under 0.1 THz are left out.

### Polymorph S11

The phonons are the learned potential's, from a supercell of 2756 atoms. In each of 40 shells of Q, 0.25 1/Å thick, 100 vectors were drawn at random. The table gives S(Q, E) in thousandths of fm² per meV and atom, averaged over ranges of Q in 1/Å. Empty rows are skipped. Below the optical modes the scattering comes from few of the vectors, and is the least sure. Warming fills the low modes, but its thermal factor also weakens every one-phonon line, so the warm spectrum can lie under the cold one at high energies.

| Energy (meV) | 20 K, Q 0 to 2 | 20 K, Q 2 to 4 | 20 K, Q 4 to 6 | 20 K, Q 6 to 8 | 20 K, Q 8 to 10 | 300 K, Q 2 to 10 |
| --- | --- | --- | --- | --- | --- | --- |
| 0.0 to 2.6 | 2.0 | 19.3 | 43.1 | 89.4 | 112.5 | 255.5 |
| 2.6 to 5.2 | 8.4 | 60.1 | 160.5 | 273.4 | 386.0 | 512.9 |
| 5.2 to 7.8 | 7.8 | 58.5 | 148.7 | 243.6 | 349.9 | 317.0 |
| 7.8 to 10.4 | 8.4 | 59.2 | 159.5 | 235.5 | 352.9 | 227.7 |
| 10.4 to 13.1 | 5.0 | 52.7 | 126.4 | 211.4 | 310.6 | 160.2 |
| 13.1 to 15.7 | 4.6 | 39.8 | 101.7 | 165.4 | 251.0 | 118.4 |
| 15.7 to 18.3 | 3.0 | 25.3 | 60.2 | 104.5 | 153.6 | 66.9 |
| 18.3 to 20.9 | 1.1 | 9.1 | 19.3 | 33.2 | 50.2 | 20.0 |
| 20.9 to 23.5 | 1.7 | 13.2 | 33.2 | 56.3 | 80.5 | 31.6 |
| 23.5 to 26.1 | 2.4 | 15.7 | 39.1 | 67.4 | 99.5 | 36.1 |
| 26.1 to 28.7 | 1.9 | 10.4 | 25.7 | 45.6 | 67.7 | 24.0 |
| 28.7 to 31.3 | 0.6 | 2.9 | 7.6 | 12.6 | 20.0 | 6.8 |
| 31.3 to 33.9 | 0.4 | 3.5 | 9.9 | 14.2 | 21.3 | 7.2 |
| 33.9 to 36.6 | 1.2 | 7.9 | 21.6 | 34.4 | 51.3 | 14.9 |
| 36.6 to 39.2 | 3.3 | 17.8 | 53.2 | 84.4 | 114.5 | 32.7 |
| 39.2 to 41.8 | 1.5 | 7.0 | 18.9 | 30.5 | 44.4 | 12.4 |
| 41.8 to 44.4 | 0.5 | 2.3 | 6.6 | 10.7 | 15.5 | 4.6 |
| 44.4 to 47.0 | 0.7 | 3.9 | 10.8 | 17.7 | 26.0 | 7.2 |
| 47.0 to 49.6 | 1.3 | 6.6 | 19.0 | 31.6 | 41.9 | 10.8 |
| 49.6 to 52.2 | 0.8 | 3.1 | 8.5 | 14.4 | 21.0 | 5.6 |
| 52.2 to 54.8 | 0.4 | 1.6 | 4.2 | 7.5 | 10.1 | 2.8 |
| 54.8 to 57.5 | 0.8 | 4.3 | 15.7 | 22.8 | 35.2 | 8.3 |
| 57.5 to 60.1 | 0.4 | 2.4 | 11.2 | 14.6 | 22.7 | 5.4 |
| 60.1 to 62.7 | 0.9 | 4.3 | 21.2 | 26.4 | 43.7 | 9.3 |
| 67.9 to 70.5 | 0.9 | 3.5 | 14.3 | 21.4 | 29.9 | 6.7 |
| 70.5 to 73.1 | 0.2 | 1.1 | 7.6 | 8.6 | 16.0 | 3.5 |
| 73.1 to 75.7 | 0.2 | 1.2 | 7.8 | 8.6 | 16.1 | 3.4 |
| 75.7 to 78.3 | 0.4 | 2.0 | 8.0 | 12.0 | 17.0 | 4.4 |
| 78.3 to 81.0 | 0.3 | 0.9 | 4.3 | 5.6 | 8.8 | 2.2 |
| 91.4 to 94.0 | 0.8 | 2.0 | 7.5 | 13.3 | 19.0 | 4.6 |
| 94.0 to 96.6 | 0.3 | 0.7 | 2.4 | 4.4 | 5.8 | 1.5 |
| 99.2 to 101.8 | 0.8 | 2.1 | 7.7 | 13.1 | 18.3 | 4.5 |
| 101.8 to 104.5 | 0.2 | 0.5 | 2.0 | 3.4 | 4.7 | 1.1 |
| 114.9 to 117.5 | 0.1 | 0.6 | 1.3 | 2.4 | 3.2 | 0.9 |
| 117.5 to 120.1 | 0.2 | 1.6 | 2.6 | 5.9 | 7.5 | 2.0 |
| 120.1 to 122.7 | 0.1 | 1.4 | 2.4 | 5.2 | 6.8 | 1.9 |
| 122.7 to 125.3 | 0.1 | 1.1 | 1.5 | 3.9 | 5.2 | 1.4 |
| 125.3 to 128.0 | 0.2 | 2.0 | 3.6 | 7.6 | 10.1 | 2.6 |
| 128.0 to 130.6 | 0.4 | 4.8 | 6.7 | 18.0 | 20.5 | 5.8 |
| 130.6 to 133.2 | 0.3 | 2.9 | 4.1 | 10.1 | 12.6 | 3.6 |
| 133.2 to 135.8 | 0.5 | 5.2 | 7.5 | 18.0 | 23.5 | 6.2 |
| 135.8 to 138.4 | 0.3 | 3.3 | 4.3 | 11.1 | 14.4 | 3.8 |
| 138.4 to 141.0 | 0.0 | 0.7 | 1.0 | 2.6 | 2.7 | 0.8 |
| 141.0 to 143.6 | 0.1 | 1.5 | 1.7 | 5.0 | 6.2 | 1.7 |
| 143.6 to 146.2 | 0.1 | 1.7 | 2.3 | 6.5 | 8.0 | 2.3 |
| 146.2 to 148.8 | 0.1 | 0.9 | 1.1 | 3.0 | 4.0 | 1.1 |
| 148.8 to 151.5 | 0.0 | 0.3 | 0.4 | 1.1 | 1.6 | 0.4 |
| 151.5 to 154.1 | 0.0 | 0.1 | 0.2 | 0.4 | 0.8 | 0.2 |

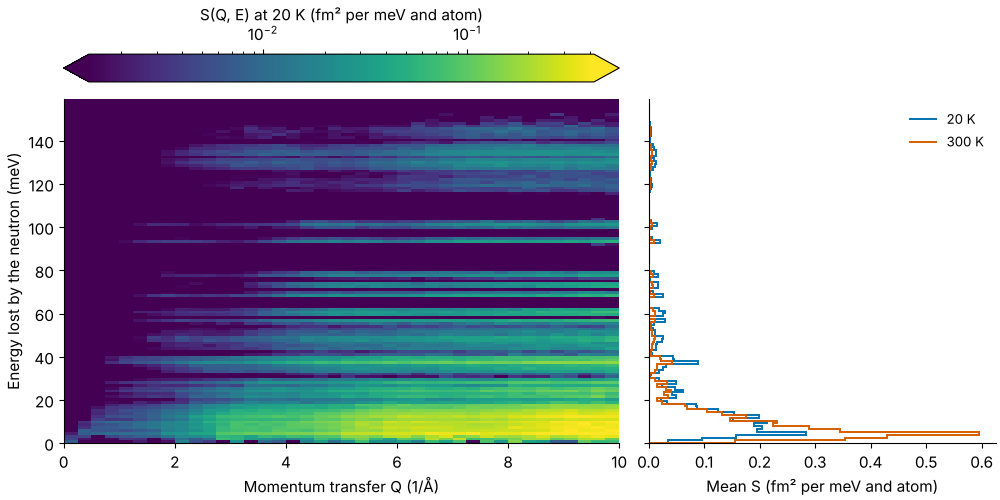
The coherent one-phonon scattering by a powder of S11 at 20 K (left, on a logarithmic scale), and its mean over Q from 2 to 10 1/Å at two temperatures (right). The speckle comes from sampling 100 vectors in each shell of Q.

These are the peaks of the mean spectrum at 20 K. A peak is a bin, 1.31 meV wide, that stands over three combined standard errors above the dip between it and any higher one. The search starts after the first bin that lies wholly above 0.1 THz, and at most the ten highest are listed.

| Energy (meV) | THz | S (fm² per meV and atom) | Standard error of S over ten batches of directions |
| --- | --- | --- | --- |
| 4.6 | 1.10 | 0.2828 | ±0.0042 |
| 9.8 | 2.37 | 0.2134 | ±0.0049 |
| 12.4 | 3.00 | 0.1990 | ±0.0015 |
| 21.5 | 5.21 | 0.0499 | ±0.0009 |
| 24.2 | 5.84 | 0.0628 | ±0.0010 |
| 28.1 | 6.79 | 0.0500 | ±0.0009 |
| 37.2 | 9.00 | 0.0885 | ±0.0013 |
| 56.8 | 13.73 | 0.0290 | ±0.0006 |
| 60.7 | 14.68 | 0.0289 | ±0.0004 |
| 68.5 | 16.57 | 0.0258 | ±0.0004 |

### Limits

As a test, six supercells were drawn from the harmonic phonons' own distribution of displacements, with zero-point motion. This is the rms force that the harmonic constants miss in them, as a share of the whole, at the first of 100, 300 and 600 K where it passes 40%. The test's supercell is smaller than the phonons', and has harmonic constants of its own. A large share need not shift an element's mean frequency much.

| T (K) | All atoms of S11 | B | O | F | Sn |
| --- | --- | --- | --- | --- | --- |
| 600 | 48% | 33% | 45% | 57% | 50% |

The bars cover the sampling alone. Incoherent scattering, absorption, scattering by several phonons and the modes' widths are left out, as is which Q and E an instrument can reach. With the force constants interpolated between the supercell's own wave vectors, S11 has imaginary modes down to 0.36i THz, which are left out of any sum that meets them. At q = (−1/18, −1/6, 2/9) in the conventional cell's reciprocal axes, interpolation gives 0.36i THz, and a supercell that holds that wave vector gives 0.35 THz. So that mode is an artefact of the interpolation. False softness tends to overstate the atoms' thermal motion, and makes other values that hang on the lowest modes less sure. In S11 48% of the rms force at 600 K isn't harmonic, so its values at that temperature and above are rough. No separate long-range electric term is added to the phonons, so the splitting of longitudinal from transverse optical modes is missing at Γ and rough near it. Neutrons are strongly absorbed by natural B, and that absorption is left out.

## Powder patterns and thermal motion of polymorph S11

DFT here is VASP in r²SCAN+rVV10.

The phonons here are calculated in the learned interatomic potential that was used for the structure search.

A powder pattern is how a laboratory would recognise the phase. The lines' places follow from the cell by Bragg's law, λ = 2d sin θ, and their strengths from the structure factor F = Σ f·exp(−2π² g·U·g)·exp(2πi g·r), summed over the atoms. Here g is the reciprocal vector of length 1/d, r an atom's place, U its tensor of mean square displacements, and f its scattering strength. For X-rays f starts at the atomic number and falls with sin θ/λ, and for neutrons it's a fixed length, which doesn't grow with the atomic number. Both come from standard tables for neutral, natural atoms. The wavelength is set to λ = 1.5406 Å (copper Kα₁) throughout.

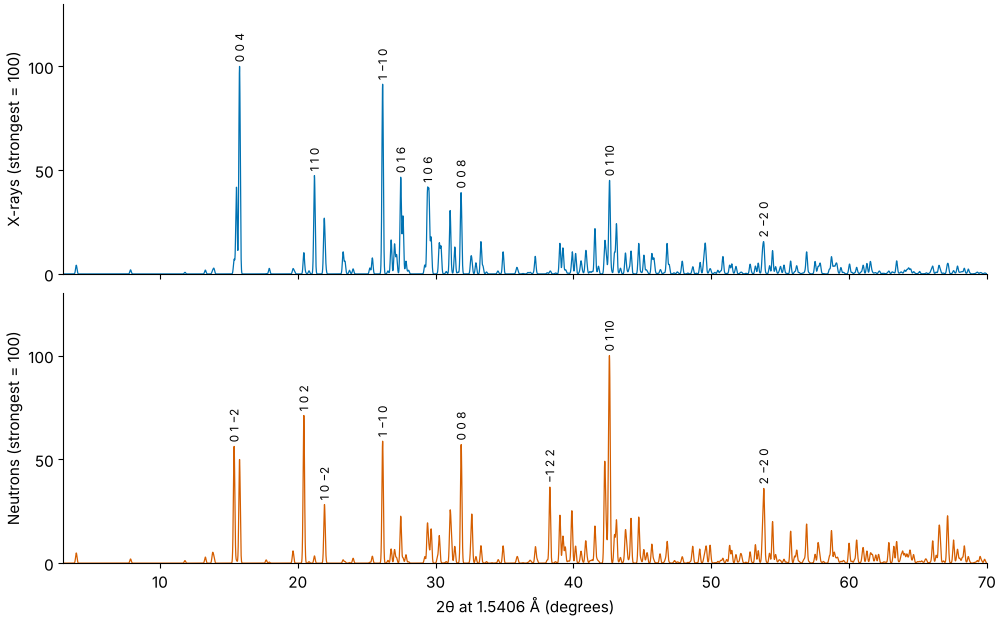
The calculated powder pattern of S11, for X-rays (top) and neutrons (bottom). Lines are given a full width of 0.12°, and some strong peaks are labelled, in the conventional cell of S11, by the reflection that adds the most at their top.

### Polymorph S11

DFT's static cell, in P1, has a = 4.597, b = 6.757 and c = 22.401 Å, with α = 89.8°, β = 84.2° and γ = 76.5°. The thermal strain comes from the learned potential's phonons in twelve strained cells. To first order it is the elastic compliance times Σ E·γ/V, where E is a mode's energy with its zero-point part, γ its Grüneisen tensor and V the volume. At 300 K that gives 1.15%, 0.94% and 0.73% along a, b and c. The cell then has a = 4.648, b = 6.820 and c = 22.565 Å, with α = 89.4°, β = 84.2° and γ = 77.3°, which is 3.2% larger in volume. The fractional coordinates are left as DFT's.

#### Thermal motion

An atom of mass m has U = Σ E·e·e*/(m·ω²), averaged over the mesh's wave vectors and summed over the branches, where E is a mode's energy with its zero-point part and e the atom's part of its eigenvector. These come from the learned potential's harmonic phonons, on a mesh of 14×10×2. A finite mesh misses a little of the longest waves' motion. At 300 K the distinct sites have the following, in Å², with B = 8π²U for the mean.

| Element and Wyckoff letter | x | y | z | Least U | Middle | Greatest | Mean U | B |
| --- | --- | --- | --- | --- | --- | --- | --- | --- |
| B a | 0.7015 | 0.0754 | 0.2306 | 0.0134 | 0.0147 | 0.0262 | 0.0181 | 1.43 |
| B a | 0.5865 | 0.7197 | 0.2427 | 0.0134 | 0.0166 | 0.0391 | 0.0230 | 1.82 |
| B a | 0.2597 | 0.6155 | 0.4756 | 0.0127 | 0.0150 | 0.0248 | 0.0175 | 1.38 |
| B a | 0.1342 | 0.2704 | 0.4913 | 0.0139 | 0.0167 | 0.0265 | 0.0190 | 1.50 |
| B a | 0.6121 | 0.9756 | 0.7377 | 0.0135 | 0.0169 | 0.0250 | 0.0185 | 1.46 |
| B a | 0.5059 | 0.6211 | 0.7504 | 0.0148 | 0.0204 | 0.0271 | 0.0208 | 1.64 |
| B a | 0.1649 | 0.5251 | 0.9838 | 0.0129 | 0.0140 | 0.0290 | 0.0187 | 1.47 |
| B a | 0.0409 | 0.1735 | 0.9960 | 0.0135 | 0.0165 | 0.0347 | 0.0215 | 1.70 |
| O a | 0.1175 | 0.3545 | 0.0189 | 0.0132 | 0.0154 | 0.0420 | 0.0235 | 1.86 |
| O a | 0.6637 | 0.9012 | 0.2651 | 0.0132 | 0.0157 | 0.0374 | 0.0221 | 1.75 |
| O a | 0.2178 | 0.4497 | 0.5124 | 0.0130 | 0.0161 | 0.0310 | 0.0200 | 1.58 |
| O a | 0.5730 | 0.8051 | 0.7736 | 0.0133 | 0.0188 | 0.0321 | 0.0214 | 1.69 |
| F a | 0.7544 | 0.0346 | 0.1691 | 0.0135 | 0.0241 | 0.0576 | 0.0317 | 2.50 |
| F a | 0.0262 | 0.6692 | 0.1071 | 0.0171 | 0.0210 | 0.0391 | 0.0257 | 2.03 |
| F a | 0.6196 | 0.4686 | 0.1081 | 0.0211 | 0.0241 | 0.0322 | 0.0258 | 2.04 |
| F a | 0.9022 | 0.0898 | 0.0462 | 0.0156 | 0.0245 | 0.0649 | 0.0350 | 2.76 |
| F a | 0.8471 | 0.5687 | 0.2226 | 0.0211 | 0.0325 | 0.0554 | 0.0363 | 2.87 |
| F a | 0.4005 | 0.7630 | 0.1963 | 0.0186 | 0.0313 | 0.0460 | 0.0319 | 2.52 |
| F a | 0.4556 | 0.2442 | 0.2418 | 0.0220 | 0.0282 | 0.0373 | 0.0292 | 2.30 |
| F a | 0.4153 | 0.5894 | 0.0018 | 0.0154 | 0.0259 | 0.0384 | 0.0266 | 2.10 |
| F a | 0.3085 | 0.5694 | 0.4145 | 0.0130 | 0.0246 | 0.0550 | 0.0309 | 2.44 |
| F a | 0.6107 | 0.2095 | 0.3540 | 0.0176 | 0.0191 | 0.0257 | 0.0208 | 1.64 |
| F a | 0.1737 | 0.0174 | 0.3559 | 0.0198 | 0.0217 | 0.0251 | 0.0222 | 1.75 |
| F a | 0.4393 | 0.6409 | 0.2926 | 0.0157 | 0.0243 | 0.0794 | 0.0398 | 3.14 |
| F a | 0.3897 | 0.1186 | 0.4679 | 0.0185 | 0.0283 | 0.0407 | 0.0292 | 2.30 |
| F a | 0.9350 | 0.3133 | 0.4467 | 0.0175 | 0.0318 | 0.0336 | 0.0276 | 2.18 |
| F a | 0.9117 | 0.6975 | 0.9945 | 0.0195 | 0.0240 | 0.0300 | 0.0245 | 1.94 |
| F a | 0.9589 | 0.1380 | 0.2488 | 0.0149 | 0.0201 | 0.0367 | 0.0239 | 1.89 |
| F a | 0.6716 | 0.9192 | 0.6765 | 0.0135 | 0.0313 | 0.0573 | 0.0341 | 2.69 |
| F a | 0.1710 | 0.7712 | 0.5972 | 0.0181 | 0.0208 | 0.0240 | 0.0210 | 1.66 |
| F a | 0.7311 | 0.5810 | 0.6002 | 0.0193 | 0.0216 | 0.0238 | 0.0216 | 1.70 |
| F a | 0.9976 | 0.1879 | 0.5419 | 0.0162 | 0.0259 | 0.0563 | 0.0328 | 2.59 |
| F a | 0.7631 | 0.4872 | 0.7217 | 0.0190 | 0.0394 | 0.0470 | 0.0351 | 2.78 |
| F a | 0.2820 | 0.6643 | 0.7113 | 0.0186 | 0.0399 | 0.0445 | 0.0343 | 2.71 |
| F a | 0.3657 | 0.1435 | 0.7451 | 0.0206 | 0.0299 | 0.0413 | 0.0306 | 2.42 |
| F a | 0.5191 | 0.6811 | 0.4916 | 0.0141 | 0.0189 | 0.0344 | 0.0224 | 1.77 |
| F a | 0.2109 | 0.4844 | 0.9226 | 0.0128 | 0.0271 | 0.0490 | 0.0296 | 2.34 |
| F a | 0.5213 | 0.1172 | 0.8595 | 0.0177 | 0.0187 | 0.0242 | 0.0202 | 1.60 |
| F a | 0.0840 | 0.9199 | 0.8618 | 0.0192 | 0.0214 | 0.0263 | 0.0223 | 1.76 |
| F a | 0.4031 | 0.5226 | 0.8018 | 0.0190 | 0.0279 | 0.0541 | 0.0337 | 2.66 |
| F a | 0.3005 | 0.0263 | 0.9735 | 0.0211 | 0.0347 | 0.0443 | 0.0334 | 2.63 |
| F a | 0.8445 | 0.2179 | 0.9513 | 0.0187 | 0.0317 | 0.0432 | 0.0312 | 2.46 |
| F a | 0.0155 | 0.7898 | 0.4851 | 0.0203 | 0.0248 | 0.0349 | 0.0267 | 2.11 |
| F a | 0.8666 | 0.0428 | 0.7542 | 0.0148 | 0.0214 | 0.0384 | 0.0249 | 1.96 |
| Sn a | 0.5547 | 0.7860 | 0.0828 | 0.0188 | 0.0217 | 0.0352 | 0.0253 | 1.99 |
| Sn a | 0.1007 | 0.3481 | 0.1201 | 0.0145 | 0.0208 | 0.0323 | 0.0225 | 1.78 |
| Sn a | 0.0168 | 0.3303 | 0.3320 | 0.0144 | 0.0237 | 0.0287 | 0.0222 | 1.76 |
| Sn a | 0.6455 | 0.8908 | 0.3656 | 0.0145 | 0.0191 | 0.0238 | 0.0191 | 1.51 |
| Sn a | 0.5909 | 0.8871 | 0.5687 | 0.0155 | 0.0187 | 0.0220 | 0.0187 | 1.48 |
| Sn a | 0.1952 | 0.4620 | 0.6178 | 0.0146 | 0.0191 | 0.0243 | 0.0193 | 1.53 |
| Sn a | 0.9305 | 0.2331 | 0.8359 | 0.0145 | 0.0218 | 0.0271 | 0.0211 | 1.67 |
| Sn a | 0.5549 | 0.7993 | 0.8746 | 0.0144 | 0.0198 | 0.0222 | 0.0188 | 1.48 |

| T (K) | Mean U of B | Mean U of O | Mean U of F | Mean U of Sn |
| --- | --- | --- | --- | --- |
| 0 | 0.0035 | 0.0039 | 0.0051 | 0.0021 |
| 100 | 0.0078 | 0.0085 | 0.0109 | 0.0072 |
| 200 | 0.0137 | 0.0150 | 0.0196 | 0.0140 |
| 300 | 0.0196 | 0.0218 | 0.0286 | 0.0209 |
| 400 | 0.0257 | 0.0286 | 0.0377 | 0.0278 |
| 600 | 0.0379 | 0.0425 | 0.0562 | 0.0416 |
| 900 | 0.0564 | 0.0634 | 0.0840 | 0.0624 |

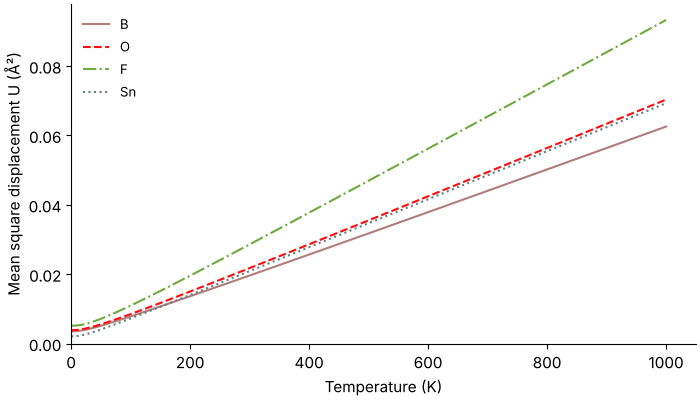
The harmonic mean square displacement along one direction in S11, averaged over directions and over each element's atoms. What remains at 0 K is zero-point motion.

#### The strongest X-ray line, worked through

For 0 0 4, d = 5.6121 Å, so 2θ = 15.78° and sin θ/λ = 0.0891 per Å. Each element's sum is over its atoms in the calculated cell of 52, and holds their phases and thermal factors.

| Element | f (electrons) | Sum, real part | Imaginary part |
| --- | --- | --- | --- |
| B | 4.22 | 7.458 | −2.213 |
| O | 7.39 | 3.568 | 1.680 |
| F | 8.44 | 5.097 | −3.465 |
| Sn | 47.00 | −5.552 | 4.063 |

Adding f times each sum gives |F| = 229.7 electrons. The line's strength is |F|² times the number of equivalent reflections, 2, times the Lorentz and polarisation factor (1 + cos²2θ)/(sin²θ·cos θ) = 103.2. Neutrons have the same form without the factor 1 + cos²2θ.

#### Lines

From 2θ = 3.1° to 70°, 267 distinct reflections reach 1% of the strongest for X-rays or for neutrons. These are the 150 strongest. Reflections that overlap are listed apart.

| h k l | d (Å) | 2θ (°) | Equivalents | X-ray F (electrons) | X-ray strength (strongest = 100) | Neutron F (fm) | Neutron strength (strongest = 100) |
| --- | --- | --- | --- | --- | --- | --- | --- |
| 0 0 1 | 22.4485 | 3.93 | 2 | 11.6 | 4.2 | 4.3 | 6.0 |
| 0 1 0 | 6.6532 | 13.30 | 2 | 26.3 | 1.9 | 11.2 | 3.6 |
| 0 1 −1 | 6.4007 | 13.82 | 2 | 24.1 | 1.4 | 14.6 | 5.7 |
| 0 1 −2 | 5.7548 | 15.38 | 2 | 59.1 | 7.0 | 56.5 | 68.7 |
| 0 1 2 | 5.6923 | 15.55 | 2 | 146.2 | 41.7 | 8.5 | 1.5 |
| 0 0 4 | 5.6121 | 15.78 | 2 | 229.7 | 100.0 | 54.6 | 61.0 |
| 1 0 1 | 4.5124 | 19.66 | 2 | 28.5 | 1.0 | 20.6 | 5.7 |
| 1 0 2 | 4.3407 | 20.44 | 2 | 87.2 | 8.5 | 82.1 | 83.1 |
| 1 0 −1 | 4.3399 | 20.45 | 2 | 39.4 | 1.7 | 17.6 | 3.8 |
| 1 1 0 | 4.1850 | 21.21 | 2 | 211.7 | 46.2 | 18.8 | 4.0 |
| 1 1 −1 | 4.0521 | 21.92 | 2 | 146.6 | 20.7 | 11.7 | 1.5 |
| 1 0 −2 | 4.0476 | 21.94 | 2 | 64.2 | 4.0 | 54.2 | 31.5 |
| 1 1 2 | 4.0362 | 22.00 | 2 | 72.4 | 5.0 | 12.7 | 1.7 |
| 1 1 −2 | 3.8157 | 23.29 | 2 | 111.3 | 10.5 | 14.2 | 1.9 |
| 1 1 3 | 3.7937 | 23.43 | 2 | 83.6 | 5.9 | 9.9 | 0.9 |
| 1 1 4 | 3.5018 | 25.41 | 2 | 104.5 | 7.7 | 22.5 | 4.1 |
| 1 −1 0 | 3.4036 | 26.16 | 2 | 369.9 | 90.9 | 96.7 | 71.6 |
| 0 2 0 | 3.3266 | 26.78 | 2 | 160.0 | 16.2 | 33.8 | 8.4 |
| 0 2 −1 | 3.2966 | 27.03 | 2 | 151.4 | 14.2 | 33.1 | 7.9 |
| 0 1 −6 | 3.2786 | 27.18 | 2 | 116.9 | 8.4 | 19.5 | 2.7 |
| 0 1 6 | 3.2439 | 27.47 | 2 | 278.4 | 46.4 | 63.0 | 27.6 |
| 1 1 −4 | 3.2251 | 27.64 | 2 | 216.4 | 27.7 | 21.2 | 3.1 |
| 0 2 −2 | 3.2003 | 27.85 | 2 | 94.3 | 5.2 | 21.0 | 3.0 |
| 0 2 −3 | 3.0539 | 29.22 | 2 | 90.1 | 4.3 | 24.8 | 3.8 |
| 1 0 6 | 3.0343 | 29.41 | 2 | 264.8 | 36.3 | 60.2 | 22.2 |
| 0 2 3 | 3.0258 | 29.50 | 2 | 101.7 | 5.3 | 22.0 | 2.9 |
| 1 −1 4 | 3.0228 | 29.53 | 2 | 249.7 | 32.0 | 31.3 | 6.0 |
| 1 2 1 | 3.0072 | 29.68 | 2 | 173.9 | 15.4 | 55.4 | 18.5 |
| 1 2 2 | 2.9504 | 30.27 | 2 | 172.0 | 14.4 | 52.7 | 16.1 |
| 1 1 −5 | 2.9383 | 30.40 | 2 | 163.0 | 12.8 | 7.9 | 0.4 |
| 0 2 −4 | 2.8774 | 31.06 | 2 | 253.8 | 29.7 | 71.0 | 27.9 |
| 1 2 −2 | 2.8688 | 31.15 | 2 | 43.0 | 0.8 | 50.8 | 14.2 |
| 0 2 4 | 2.8462 | 31.41 | 2 | 158.0 | 11.2 | 37.9 | 7.8 |
| −1 1 4 | 2.8093 | 31.83 | 2 | 197.8 | 17.1 | 51.7 | 14.1 |
| 0 0 8 | 2.8061 | 31.87 | 2 | 238.4 | 24.8 | 105.5 | 58.6 |
| 1 0 −6 | 2.7472 | 32.57 | 2 | 122.8 | 6.3 | 41.5 | 8.7 |
| 1 2 −3 | 2.7411 | 32.64 | 2 | 105.6 | 4.6 | 71.0 | 25.4 |
| 1 2 4 | 2.7179 | 32.93 | 2 | 115.0 | 5.4 | 27.9 | 3.9 |
| 0 2 −5 | 2.6889 | 33.29 | 2 | 197.7 | 15.5 | 46.0 | 10.3 |
| 1 1 −6 | 2.6776 | 33.44 | 2 | 97.4 | 3.7 | 7.1 | 0.2 |
| 1 2 5 | 2.5685 | 34.90 | 2 | 172.1 | 10.6 | 47.7 | 10.1 |
| 1 2 6 | 2.4130 | 37.23 | 2 | 157.7 | 7.7 | 33.0 | 4.3 |
| 1 −2 2 | 2.4112 | 37.26 | 2 | 51.5 | 0.8 | 38.0 | 5.7 |
| −1 2 2 | 2.3486 | 38.29 | 2 | 51.9 | 0.8 | 109.0 | 44.6 |
| 2 1 1 | 2.3063 | 39.02 | 2 | 229.4 | 14.7 | 88.2 | 28.2 |
| 2 1 0 | 2.2951 | 39.22 | 2 | 127.0 | 4.5 | 39.1 | 5.5 |
| 2 1 2 | 2.2933 | 39.25 | 2 | 169.4 | 7.9 | 54.3 | 10.6 |
| 1 2 −6 | 2.2843 | 39.41 | 2 | 43.5 | 0.5 | 46.2 | 7.6 |
| 1 −1 8 | 2.2584 | 39.89 | 2 | 31.5 | 0.3 | 83.7 | 24.4 |
| 2 0 0 | 2.2561 | 39.93 | 2 | 175.4 | 8.2 | 38.0 | 5.0 |
| 1 1 −8 | 2.2434 | 40.16 | 2 | 190.8 | 9.6 | 51.3 | 9.1 |
| 2 0 −1 | 2.2226 | 40.56 | 2 | 128.3 | 4.2 | 36.2 | 4.4 |
| 2 1 −2 | 2.2065 | 40.87 | 2 | 94.4 | 2.2 | 36.1 | 4.4 |
| 0 3 1 | 2.2043 | 40.91 | 2 | 177.1 | 7.9 | 52.5 | 9.2 |
| 1 3 −1 | 2.1715 | 41.55 | 2 | 218.8 | 11.7 | 63.6 | 13.1 |
| 0 3 2 | 2.1706 | 41.57 | 2 | 123.6 | 3.7 | 37.8 | 4.6 |
| 2 0 −2 | 2.1699 | 41.59 | 2 | 124.5 | 3.8 | 31.3 | 3.2 |
| 0 2 −8 | 2.1582 | 41.82 | 2 | 124.3 | 3.7 | 19.5 | 1.2 |
| 1 2 −7 | 2.1364 | 42.27 | 2 | 143.6 | 4.8 | 113.9 | 40.9 |
| 2 1 −3 | 2.1362 | 42.27 | 2 | 133.8 | 4.2 | 55.8 | 9.8 |
| 0 1 −10 | 2.1351 | 42.30 | 2 | 135.6 | 4.3 | 29.0 | 2.6 |
| 0 3 −3 | 2.1336 | 42.33 | 2 | 107.6 | 2.7 | 50.8 | 8.1 |
| 0 2 8 | 2.1319 | 42.36 | 2 | 53.1 | 0.7 | 41.1 | 5.3 |
| 2 1 5 | 2.1302 | 42.40 | 2 | 166.1 | 6.4 | 61.9 | 12.0 |
| 1 3 3 | 2.1225 | 42.56 | 2 | 188.5 | 8.2 | 124.5 | 48.3 |
| 0 1 10 | 2.1191 | 42.63 | 2 | 422.2 | 41.0 | 179.6 | 100.0 |
| 1 −2 6 | 2.1026 | 42.98 | 2 | 190.5 | 8.2 | 62.0 | 11.7 |
| 2 0 −3 | 2.1022 | 42.99 | 2 | 76.9 | 1.3 | 36.6 | 4.1 |
| 1 0 10 | 2.0959 | 43.13 | 2 | 320.9 | 23.1 | 88.8 | 24.0 |
| 2 2 −1 | 2.0672 | 43.76 | 2 | 83.5 | 1.5 | 38.7 | 4.4 |
| 1 1 −9 | 2.0661 | 43.78 | 2 | 179.8 | 7.0 | 49.2 | 7.2 |
| 1 3 4 | 2.0656 | 43.79 | 2 | 84.8 | 1.6 | 50.3 | 7.5 |
| 2 2 3 | 2.0616 | 43.88 | 2 | 82.3 | 1.5 | 53.0 | 8.3 |
| 2 1 6 | 2.0482 | 44.18 | 2 | 227.1 | 10.9 | 95.0 | 26.3 |
| 2 0 −4 | 2.0238 | 44.74 | 2 | 263.7 | 14.3 | 97.0 | 26.8 |
| 2 −1 2 | 2.0083 | 45.11 | 2 | 142.5 | 4.1 | 45.9 | 5.9 |
| 0 2 −9 | 2.0076 | 45.12 | 2 | 150.7 | 4.6 | 26.3 | 1.9 |
| 1 2 −8 | 1.9979 | 45.36 | 2 | 67.0 | 0.9 | 41.6 | 4.8 |
| −1 2 6 | 1.9838 | 45.70 | 2 | 210.0 | 8.7 | 58.6 | 9.4 |
| 0 3 5 | 1.9786 | 45.82 | 2 | 172.9 | 5.8 | 26.7 | 1.9 |
| 2 1 7 | 1.9598 | 46.29 | 2 | 69.3 | 0.9 | 43.7 | 5.1 |
| 1 3 −5 | 1.9402 | 46.79 | 2 | 226.7 | 9.6 | 34.5 | 3.1 |
| 2 0 −5 | 1.9389 | 46.82 | 2 | 165.8 | 5.1 | 56.8 | 8.5 |
| 1 0 −10 | 1.9336 | 46.95 | 2 | 153.5 | 4.4 | 12.3 | 0.4 |
| 0 3 6 | 1.8974 | 47.90 | 2 | 167.4 | 5.0 | 28.9 | 2.1 |
| 2 1 8 | 1.8689 | 48.68 | 2 | 121.1 | 2.5 | 43.9 | 4.8 |
| 2 0 8 | 1.8518 | 49.16 | 2 | 34.2 | 0.2 | 53.3 | 6.9 |
| 1 2 10 | 1.8502 | 49.21 | 2 | 148.2 | 3.7 | 7.1 | 0.1 |
| 2 −1 6 | 1.8417 | 49.45 | 2 | 165.5 | 4.5 | 20.5 | 1.0 |
| 1 −3 1 | 1.8387 | 49.53 | 2 | 150.8 | 3.7 | 24.1 | 1.4 |
| 2 2 −5 | 1.8373 | 49.58 | 2 | 165.1 | 4.5 | 11.9 | 0.3 |
| 1 −3 0 | 1.8372 | 49.58 | 2 | 192.9 | 6.1 | 35.3 | 3.0 |
| 0 3 −7 | 1.8348 | 49.65 | 2 | 108.2 | 1.9 | 58.6 | 8.2 |
| 2 2 7 | 1.8255 | 49.92 | 2 | 104.3 | 1.8 | 64.5 | 9.8 |
| 2 3 1 | 1.7943 | 50.85 | 2 | 223.1 | 7.7 | 34.1 | 2.7 |
| 2 1 9 | 1.7783 | 51.34 | 2 | 161.9 | 4.0 | 66.6 | 10.0 |
| 1 −3 4 | 1.7731 | 51.50 | 2 | 172.7 | 4.5 | 56.4 | 7.1 |
| 1 2 −10 | 1.7534 | 52.12 | 2 | 61.3 | 0.5 | 44.1 | 4.3 |
| 1 −3 5 | 1.7318 | 52.82 | 2 | 176.1 | 4.4 | 54.7 | 6.4 |
| −1 3 4 | 1.7201 | 53.21 | 2 | 164.9 | 3.8 | 71.4 | 10.8 |
| 2 3 −3 | 1.7139 | 53.41 | 2 | 194.4 | 5.2 | 58.7 | 7.3 |
| 1 −2 10 | 1.7052 | 53.71 | 2 | 187.3 | 4.8 | 60.8 | 7.8 |
| 2 3 5 | 1.7042 | 53.74 | 2 | 199.9 | 5.4 | 64.6 | 8.8 |
| −2 1 6 | 1.7035 | 53.77 | 2 | 79.5 | 0.9 | 46.8 | 4.6 |
| 2 −2 0 | 1.7018 | 53.83 | 2 | 302.9 | 12.4 | 132.6 | 36.7 |
| 2 1 10 | 1.6900 | 54.23 | 2 | 164.5 | 3.6 | 51.3 | 5.4 |
| 1 4 1 | 1.6836 | 54.45 | 2 | 283.8 | 10.6 | 106.7 | 23.4 |
| 2 0 −8 | 1.6776 | 54.67 | 2 | 143.3 | 2.7 | 46.5 | 4.4 |
| 0 4 −1 | 1.6603 | 55.29 | 2 | 177.2 | 4.0 | 32.7 | 2.1 |
| 1 2 −11 | 1.6471 | 55.77 | 2 | 158.6 | 3.1 | 95.1 | 17.9 |
| 0 2 −12 | 1.6393 | 56.05 | 2 | 90.6 | 1.0 | 45.2 | 4.0 |
| 1 4 −3 | 1.6353 | 56.21 | 2 | 173.9 | 3.7 | 58.8 | 6.8 |
| 1 3 −9 | 1.6164 | 56.92 | 2 | 275.9 | 9.1 | 102.8 | 20.2 |
| −1 2 10 | 1.6005 | 57.54 | 2 | 206.1 | 4.9 | 40.1 | 3.0 |
| 2 0 −9 | 1.5951 | 57.75 | 2 | 159.2 | 2.9 | 74.7 | 10.4 |
| −2 2 4 | 1.5925 | 57.85 | 2 | 138.1 | 2.2 | 53.9 | 5.4 |
| 1 4 5 | 1.5909 | 57.92 | 2 | 185.2 | 3.9 | 4.5 | 0.0 |
| 1 −3 8 | 1.5746 | 58.58 | 2 | 141.1 | 2.2 | 47.3 | 4.1 |
| 2 −1 10 | 1.5709 | 58.73 | 2 | 270.5 | 8.1 | 102.2 | 19.0 |
| 0 4 −5 | 1.5661 | 58.93 | 2 | 150.1 | 2.5 | 55.9 | 5.7 |
| 3 1 3 | 1.5407 | 59.99 | 2 | 51.7 | 0.3 | 53.9 | 5.1 |
| 0 2 −13 | 1.5405 | 60.01 | 2 | 86.9 | 0.8 | 54.0 | 5.1 |
| 2 2 −9 | 1.5395 | 60.05 | 2 | 191.6 | 3.9 | 33.4 | 2.0 |
| 2 2 11 | 1.5279 | 60.55 | 2 | 160.8 | 2.7 | 85.0 | 12.6 |
| 2 3 −7 | 1.5184 | 60.97 | 2 | 93.5 | 0.9 | 46.9 | 3.8 |
| 1 −3 9 | 1.5169 | 61.04 | 2 | 147.4 | 2.2 | 47.0 | 3.8 |
| 3 2 1 | 1.5057 | 61.54 | 2 | 201.6 | 4.1 | 36.6 | 2.3 |
| −1 3 8 | 1.5021 | 61.70 | 2 | 77.9 | 0.6 | 51.8 | 4.5 |
| 2 4 −1 | 1.4968 | 61.94 | 2 | 40.1 | 0.2 | 47.9 | 3.9 |
| 2 4 3 | 1.4925 | 62.14 | 2 | 73.3 | 0.5 | 53.1 | 4.7 |
| 1 4 −7 | 1.4766 | 62.89 | 2 | 115.4 | 1.3 | 85.4 | 12.0 |
| 0 4 7 | 1.4691 | 63.25 | 2 | 72.8 | 0.5 | 77.2 | 9.7 |
| 1 0 −14 | 1.4650 | 63.44 | 2 | 177.2 | 2.9 | 60.4 | 5.9 |
| 3 2 5 | 1.4647 | 63.46 | 2 | 153.8 | 2.2 | 60.5 | 5.9 |
| 2 2 12 | 1.4581 | 63.78 | 2 | 99.0 | 0.9 | 51.1 | 4.2 |
| 2 1 −11 | 1.4557 | 63.90 | 2 | 41.8 | 0.2 | 55.5 | 5.0 |
| −1 4 1 | 1.4530 | 64.03 | 2 | 118.6 | 1.3 | 53.5 | 4.6 |
| 1 −4 3 | 1.4450 | 64.43 | 2 | 66.9 | 0.4 | 65.0 | 6.7 |
| −1 4 2 | 1.4400 | 64.68 | 2 | 94.3 | 0.8 | 54.7 | 4.7 |
| 1 4 9 | 1.4129 | 66.08 | 2 | 189.9 | 3.1 | 87.9 | 11.8 |
| −2 2 8 | 1.4047 | 66.51 | 2 | 163.4 | 2.3 | 74.3 | 8.4 |
| 2 4 −5 | 1.4041 | 66.54 | 2 | 142.3 | 1.7 | 78.4 | 9.3 |
| 0 0 16 | 1.4030 | 66.60 | 2 | 74.0 | 0.5 | 70.9 | 7.6 |
| 2 4 7 | 1.3934 | 67.12 | 2 | 163.9 | 2.2 | 70.2 | 7.4 |
| 3 3 3 | 1.3931 | 67.14 | 2 | 106.7 | 0.9 | 67.0 | 6.7 |
| 3 −1 4 | 1.3925 | 67.17 | 2 | 47.6 | 0.2 | 97.5 | 14.2 |
| 3 3 −1 | 1.3850 | 67.58 | 2 | 87.4 | 0.6 | 91.4 | 12.4 |
| −1 4 5 | 1.3711 | 68.36 | 2 | 143.9 | 1.7 | 58.3 | 5.0 |
| 1 1 16 | 1.3660 | 68.65 | 2 | 164.2 | 2.1 | 50.1 | 3.6 |
| 1 −4 7 | 1.3513 | 69.51 | 2 | 76.1 | 0.4 | 50.9 | 3.7 |

### Limits

As a test, six supercells were drawn from the harmonic phonons' own distribution of displacements, with zero-point motion. This is the rms force that the harmonic constants miss in them, as a share of the whole, at the first of 100, 300 and 600 K where it passes 40%. The test's supercell is smaller than the phonons', and has harmonic constants of its own. A large share need not shift an element's mean frequency much.

| T (K) | All atoms of S11 | B | O | F | Sn |
| --- | --- | --- | --- | --- | --- |
| 600 | 48% | 33% | 45% | 57% | 50% |

Texture, absorption, anomalous scattering and diffuse scattering are left out. Neutrons are strongly absorbed by natural B, and that absorption is left out. With the force constants interpolated between the supercell's own wave vectors, S11 has imaginary modes down to 0.36i THz, which are left out of any sum that meets them. At q = (−1/18, −1/6, 2/9) in the conventional cell's reciprocal axes, interpolation gives 0.36i THz, and a supercell that holds that wave vector gives 0.35 THz. So that mode is an artefact of the interpolation. False softness tends to overstate the atoms' thermal motion, and makes other values that hang on the lowest modes less sure. In S11 48% of the rms force at 600 K isn't harmonic, so its values at that temperature and above are rough. No separate long-range electric term is added to the phonons, so the splitting of longitudinal from transverse optical modes is missing at Γ and rough near it.

## Local structure and the atoms' vibrations of polymorph S11

The phonons here are calculated in the learned interatomic potential that was used for the structure search.

Total scattering and X-ray absorption fine structure see distances between atoms, blurred by vibration. Neighbours tend to move together, so the blur is less than their separate motions would give. For two atoms joined by the unit vector d, the mean square relative displacement is σ² = d·U₁·d + d·U₂·d − 2⟨(d·u₁)(d·u₂)⟩, where U is an atom's own mean square displacement and the last term is summed over all the phonons with their phases.

### Polymorph S11

The phonons are the learned potential's, from a supercell of 2756 atoms and a mesh of 14×10×2 wave vectors. Distances are those of its static structure, with no thermal expansion.

#### Near contacts

Each row is a set of contacts that symmetry makes equal, in the first shell of its two elements. Two elements are listed if their shortest distance is within 1.25 times the larger of their nearest-neighbour distances. A shell ends at the widest gap in their distances that begins within 1.35 times the shortest. σ² is in Å². The last column is the share of the two atoms' separate motion at 300 K that their moving together removes.

| Pair | Length (Å) | In the primitive cell | σ² at 20 K | σ² at 100 K | σ² at 200 K | σ² at 300 K | σ² at 450 K | σ² at 600 K | Correlation |
| --- | --- | --- | --- | --- | --- | --- | --- | --- | --- |
| B–O | 1.436 | 1 | 0.0025 | 0.0025 | 0.0026 | 0.0027 | 0.0029 | 0.0033 | 91% |
| B–O | 1.443 | 1 | 0.0026 | 0.0026 | 0.0026 | 0.0027 | 0.0030 | 0.0033 | 93% |
| B–O | 1.444 | 1 | 0.0026 | 0.0026 | 0.0026 | 0.0027 | 0.0030 | 0.0034 | 91% |
| B–O | 1.445 | 1 | 0.0026 | 0.0026 | 0.0026 | 0.0027 | 0.0030 | 0.0034 | 91% |
| B–O | 1.453 | 1 | 0.0026 | 0.0026 | 0.0027 | 0.0028 | 0.0031 | 0.0035 | 90% |
| B–O | 1.461 | 1 | 0.0027 | 0.0027 | 0.0027 | 0.0029 | 0.0031 | 0.0036 | 90% |
| B–O | 1.463 | 1 | 0.0027 | 0.0027 | 0.0028 | 0.0029 | 0.0032 | 0.0036 | 90% |
| B–O | 1.464 | 1 | 0.0027 | 0.0027 | 0.0028 | 0.0029 | 0.0032 | 0.0036 | 91% |
| B–F | 1.379 | 1 | 0.0023 | 0.0023 | 0.0023 | 0.0024 | 0.0025 | 0.0028 | 90% |
| B–F | 1.381 | 1 | 0.0023 | 0.0023 | 0.0023 | 0.0024 | 0.0025 | 0.0028 | 90% |
| B–F | 1.382 | 1 | 0.0023 | 0.0023 | 0.0024 | 0.0024 | 0.0026 | 0.0029 | 95% |
| B–F | 1.387 | 1 | 0.0023 | 0.0024 | 0.0024 | 0.0025 | 0.0027 | 0.0030 | 91% |
| B–F | 1.389 | 1 | 0.0024 | 0.0024 | 0.0025 | 0.0026 | 0.0028 | 0.0031 | 95% |
| B–F | 1.389 | 1 | 0.0024 | 0.0024 | 0.0025 | 0.0026 | 0.0028 | 0.0032 | 95% |
| B–F | 1.393 | 1 | 0.0024 | 0.0024 | 0.0025 | 0.0026 | 0.0029 | 0.0032 | 95% |
| B–F | 1.394 | 1 | 0.0024 | 0.0025 | 0.0025 | 0.0027 | 0.0029 | 0.0033 | 95% |
| B–F | 1.396 | 1 | 0.0024 | 0.0025 | 0.0026 | 0.0027 | 0.0030 | 0.0034 | 93% |
| B–F | 1.397 | 1 | 0.0025 | 0.0025 | 0.0025 | 0.0026 | 0.0028 | 0.0032 | 95% |
| B–F | 1.399 | 1 | 0.0025 | 0.0025 | 0.0025 | 0.0026 | 0.0028 | 0.0032 | 94% |
| B–F | 1.399 | 1 | 0.0025 | 0.0025 | 0.0026 | 0.0027 | 0.0029 | 0.0033 | 91% |
| B–F | 1.400 | 1 | 0.0025 | 0.0025 | 0.0026 | 0.0027 | 0.0029 | 0.0033 | 90% |
| B–F | 1.401 | 1 | 0.0025 | 0.0025 | 0.0025 | 0.0026 | 0.0029 | 0.0032 | 95% |
| B–F | 1.407 | 1 | 0.0026 | 0.0026 | 0.0026 | 0.0027 | 0.0030 | 0.0034 | 95% |
| B–F | 1.407 | 1 | 0.0025 | 0.0026 | 0.0026 | 0.0027 | 0.0030 | 0.0034 | 94% |
| B–F | 1.410 | 1 | 0.0025 | 0.0025 | 0.0026 | 0.0027 | 0.0030 | 0.0034 | 91% |
| B–F | 1.411 | 1 | 0.0025 | 0.0025 | 0.0026 | 0.0027 | 0.0030 | 0.0034 | 91% |
| B–F | 1.413 | 1 | 0.0026 | 0.0026 | 0.0026 | 0.0028 | 0.0030 | 0.0035 | 91% |
| B–F | 1.419 | 1 | 0.0026 | 0.0026 | 0.0027 | 0.0028 | 0.0031 | 0.0035 | 93% |
| B–F | 1.426 | 1 | 0.0027 | 0.0028 | 0.0028 | 0.0030 | 0.0034 | 0.0039 | 90% |
| B–F | 1.436 | 1 | 0.0028 | 0.0029 | 0.0029 | 0.0031 | 0.0035 | 0.0041 | 90% |
| B–F | 1.439 | 1 | 0.0028 | 0.0029 | 0.0029 | 0.0031 | 0.0035 | 0.0041 | 89% |
| B–F | 1.439 | 1 | 0.0029 | 0.0030 | 0.0031 | 0.0033 | 0.0038 | 0.0044 | 93% |
| Sn–O | 2.209 | 1 | 0.0029 | 0.0032 | 0.0043 | 0.0055 | 0.0077 | 0.0099 | 79% |
| Sn–O | 2.217 | 1 | 0.0029 | 0.0033 | 0.0045 | 0.0058 | 0.0081 | 0.0104 | 78% |
| Sn–O | 2.217 | 1 | 0.0029 | 0.0033 | 0.0044 | 0.0057 | 0.0079 | 0.0102 | 79% |
| Sn–O | 2.285 | 1 | 0.0034 | 0.0043 | 0.0063 | 0.0085 | 0.0121 | 0.0158 | 70% |
| Sn–F | 2.105 | 1 | 0.0029 | 0.0030 | 0.0036 | 0.0046 | 0.0062 | 0.0080 | 88% |
| Sn–F | 2.118 | 1 | 0.0030 | 0.0032 | 0.0039 | 0.0049 | 0.0067 | 0.0087 | 88% |
| Sn–F | 2.119 | 1 | 0.0030 | 0.0032 | 0.0039 | 0.0049 | 0.0067 | 0.0087 | 87% |
| Sn–F | 2.121 | 1 | 0.0030 | 0.0033 | 0.0041 | 0.0052 | 0.0072 | 0.0093 | 86% |
| Sn–F | 2.125 | 1 | 0.0030 | 0.0032 | 0.0039 | 0.0050 | 0.0068 | 0.0088 | 88% |
| Sn–F | 2.127 | 1 | 0.0030 | 0.0032 | 0.0040 | 0.0051 | 0.0070 | 0.0090 | 87% |
| Sn–F | 2.133 | 1 | 0.0030 | 0.0032 | 0.0040 | 0.0051 | 0.0070 | 0.0091 | 87% |
| Sn–F | 2.135 | 1 | 0.0030 | 0.0032 | 0.0040 | 0.0051 | 0.0070 | 0.0090 | 88% |
| Sn–F | 2.137 | 1 | 0.0031 | 0.0033 | 0.0042 | 0.0053 | 0.0074 | 0.0095 | 87% |
| Sn–F | 2.144 | 1 | 0.0031 | 0.0033 | 0.0042 | 0.0054 | 0.0074 | 0.0096 | 86% |
| Sn–F | 2.153 | 1 | 0.0033 | 0.0037 | 0.0048 | 0.0063 | 0.0088 | 0.0114 | 84% |
| Sn–F | 2.153 | 1 | 0.0033 | 0.0036 | 0.0047 | 0.0062 | 0.0086 | 0.0112 | 83% |
| Sn–F | 2.154 | 1 | 0.0034 | 0.0038 | 0.0050 | 0.0066 | 0.0092 | 0.0120 | 82% |
| Sn–F | 2.180 | 1 | 0.0036 | 0.0041 | 0.0056 | 0.0075 | 0.0106 | 0.0138 | 86% |
| Sn–F | 2.187 | 1 | 0.0035 | 0.0040 | 0.0054 | 0.0072 | 0.0102 | 0.0133 | 81% |
| Sn–F | 2.195 | 1 | 0.0039 | 0.0044 | 0.0061 | 0.0083 | 0.0118 | 0.0154 | 83% |
| Sn–F | 2.291 | 1 | 0.0039 | 0.0048 | 0.0071 | 0.0098 | 0.0141 | 0.0185 | 69% |
| Sn–F | 2.304 | 1 | 0.0041 | 0.0053 | 0.0082 | 0.0114 | 0.0165 | 0.0217 | 70% |
| Sn–F | 2.313 | 1 | 0.0042 | 0.0056 | 0.0087 | 0.0122 | 0.0176 | 0.0232 | 66% |
| Sn–F | 2.367 | 1 | 0.0050 | 0.0072 | 0.0119 | 0.0170 | 0.0249 | 0.0329 | 62% |

Where a shell is narrow, a measurement sees its thermal σ² and the static variance of its lengths added together. By kind, and split at any gap of over 0.2 Å, these are:

| Pair | Contacts in the primitive cell | Mean length (Å) | Static variance (Å²) | Thermal σ² at 20 K (Å²) | At 300 K | Range of lengths (Å) | Range of σ² at 300 K |
| --- | --- | --- | --- | --- | --- | --- | --- |
| B–O | 8 | 1.451 | 0.0001 | 0.0026 | 0.0028 | 1.436 to 1.464 | 0.0027 to 0.0029 |
| B–F | 24 | 1.404 | 0.0003 | 0.0025 | 0.0027 | 1.379 to 1.439 | 0.0024 to 0.0033 |
| Sn–O | 4 | 2.232 | 0.0009 | 0.0030 | 0.0064 | 2.209 to 2.285 | 0.0055 to 0.0085 |
| Sn–F | 20 | 2.178 | 0.0056 | 0.0034 | 0.0072 | 2.105 to 2.367 | 0.0046 to 0.0170 |

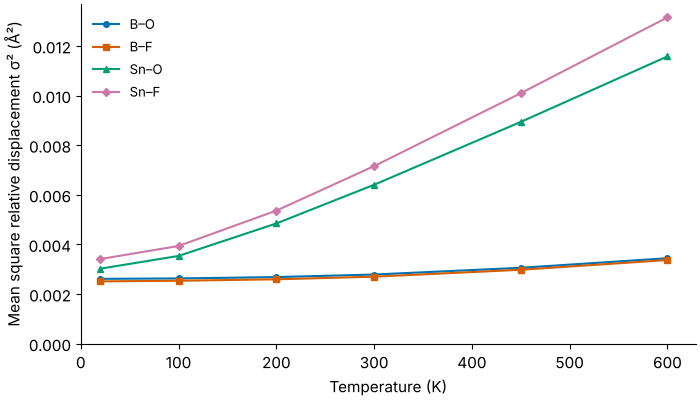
The mean σ² of each kind of near contact in S11. A stiff bond has a small value that rises slowly.

#### Pair distribution

Every pair within 13.5 Å adds a Gaussian of variance σ² at its distance. With ρᵢⱼ(r) the pairs of two elements per Å and per atom, each counted from both of its atoms, ρ the atoms per Å³ and w an element's weight, G(r) = Σ wᵢ·wⱼ·ρᵢⱼ(r)/(⟨w⟩²·r) − 4πr·ρ. Here ρ = 1/13.517. For X-rays w is taken as the atomic number, and for neutrons it is the natural element's scattering length in pymatgen's table. At 300 K, in 1/Å²:

| r (Å) | X-rays | neutrons |
| --- | --- | --- |
| 1.20 | −1.11 | −1.11 |
| 1.30 | −1.03 | −0.41 |
| 1.40 | −0.09 | 4.14 |
| 1.50 | −1.01 | 0.43 |
| 1.60 | −1.48 | −1.45 |
| 1.70 | −1.58 | −1.58 |
| 1.80 | −1.67 | −1.67 |
| 1.90 | −1.74 | −1.75 |
| 2.00 | −1.21 | −1.52 |
| 2.10 | 1.15 | −0.29 |
| 2.20 | 1.67 | 1.17 |
| 2.30 | 0.85 | 2.83 |
| 2.40 | −0.56 | 0.50 |
| 2.50 | −1.04 | −0.79 |
| 2.60 | −0.65 | −0.15 |
| 2.70 | −0.26 | 0.39 |
| 2.80 | −0.11 | 0.73 |
| 2.90 | −0.24 | 0.52 |
| 3.00 | −0.50 | −0.06 |
| 3.10 | −0.82 | −0.53 |
| 3.20 | −1.01 | −0.63 |
| 3.30 | −1.06 | −0.49 |
| 3.40 | −0.84 | −0.32 |
| 3.50 | −0.16 | −0.12 |
| 3.60 | −0.29 | −0.01 |
| 3.70 | 0.89 | −0.11 |
| 3.80 | 2.38 | −0.27 |
| 3.90 | 1.31 | −0.43 |
| 4.00 | 0.20 | −0.52 |
| 4.10 | −0.03 | −0.42 |
| 4.20 | −0.31 | −0.28 |
| 4.30 | −0.60 | −0.34 |
| 4.40 | −0.29 | −0.24 |
| 4.50 | 0.65 | 0.23 |
| 4.60 | 1.56 | 0.75 |
| 4.70 | 2.06 | 1.07 |
| 4.80 | 1.83 | 1.06 |
| 4.90 | 0.95 | 0.73 |
| 5.00 | 0.03 | 0.32 |
| 5.10 | −0.58 | −0.01 |
| 5.20 | −0.91 | −0.23 |
| 5.30 | −1.03 | −0.30 |
| 5.40 | −1.09 | −0.32 |
| 5.50 | −1.25 | −0.40 |
| 5.60 | −1.47 | −0.48 |
| 5.70 | −1.60 | −0.50 |
| 5.80 | −1.57 | −0.50 |
| 5.90 | −1.48 | −0.49 |
| 6.00 | −1.43 | −0.48 |
| 6.10 | −1.39 | −0.45 |
| 6.20 | −1.18 | −0.39 |
| 6.30 | −0.66 | −0.27 |
| 6.40 | 0.17 | 0.03 |
| 6.50 | 1.21 | 0.53 |
| 6.60 | 2.29 | 1.08 |
| 6.70 | 3.10 | 1.43 |
| 6.80 | 3.18 | 1.38 |
| 6.90 | 2.41 | 0.97 |
| 7.00 | 1.35 | 0.50 |
| 7.10 | 0.67 | 0.23 |
| 7.20 | 0.53 | 0.19 |
| 7.30 | 0.76 | 0.26 |
| 7.40 | 1.00 | 0.33 |
| 7.50 | 0.90 | 0.30 |
| 7.60 | 0.38 | 0.10 |
| 7.70 | −0.39 | −0.25 |
| 7.80 | −1.15 | −0.66 |
| 7.90 | −1.67 | −1.01 |
| 8.00 | −1.89 | −1.25 |

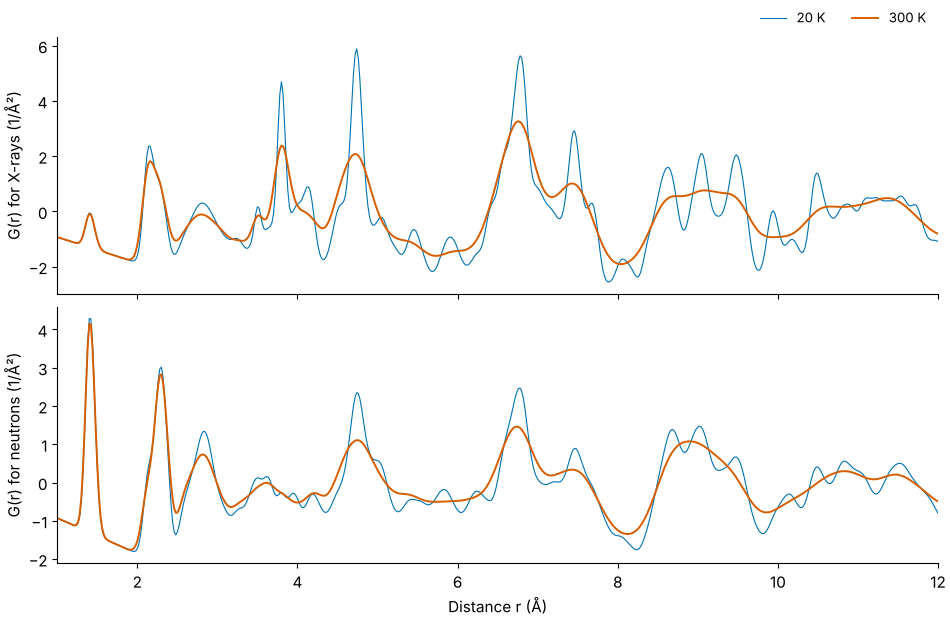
The reduced pair distribution function of S11 at 20 and 300 K, weighted for X-rays and for neutrons. The peaks' widths come from harmonic vibration alone, with no instrument's blur.

#### Kinetic energies and isotopes

An atom's kinetic energy K is half of its share of every mode's energy, and its mean force constant is its mass times its mean square angular frequency. K exceeds the classical 3kT/2 by an amount that, when hot, goes as the force constant over the mass, so among one element's sites the stiffest draws the heavy isotopes most. Modes too soft to count elsewhere are given their classical energy here. For a nominal isotope one unit heavier than the element's mean mass m, whether or not it has one, ln β = (K/kT − 3/2)/(m + 1), to first order in the mass. For the first site below at 300 K that is (89.090/25.852 − 1.5)/(10.81 + 1) = 164.79×10⁻³. Between two phases at equilibrium the difference of their 1000 ln β is the vibrational part of the fractionation, per thousand. In the heaviest elements the nucleus's size matters more.

| Element | Atoms | Nearest neighbour (Å) | K at 20 K (meV) | K at 300 K | K at 600 K | Force constant (N/m) | 1000 ln β at 300 K | At 600 K |
| --- | --- | --- | --- | --- | --- | --- | --- | --- |
| B | 1 | 1.387 | 84.214 | 89.090 | 108.642 | 587 | 164.79 | 50.91 |
| B | 1 | 1.389 | 84.327 | 89.412 | 108.899 | 593 | 165.84 | 51.33 |
| B | 1 | 1.381 | 84.186 | 89.063 | 108.640 | 587 | 164.70 | 50.90 |
| B | 1 | 1.396 | 84.029 | 89.047 | 108.598 | 586 | 164.65 | 50.84 |
| B | 1 | 1.389 | 84.476 | 89.262 | 108.727 | 588 | 165.35 | 51.05 |
| B | 1 | 1.382 | 84.421 | 89.482 | 108.953 | 594 | 166.07 | 51.42 |
| B | 1 | 1.379 | 84.193 | 89.060 | 108.648 | 588 | 164.69 | 50.92 |
| B | 1 | 1.393 | 84.212 | 89.238 | 108.747 | 589 | 165.27 | 51.08 |
| O | 1 | 1.444 | 55.138 | 65.874 | 93.442 | 432 | 61.66 | 18.07 |
| O | 1 | 1.445 | 55.064 | 65.828 | 93.413 | 432 | 61.55 | 18.04 |
| O | 1 | 1.436 | 55.116 | 65.924 | 93.523 | 436 | 61.77 | 18.17 |
| O | 1 | 1.443 | 55.414 | 66.050 | 93.540 | 435 | 62.06 | 18.19 |
| F | 1 | 1.387 | 32.875 | 51.373 | 84.718 | 228 | 24.36 | 6.93 |
| F | 1 | 2.121 | 25.943 | 45.003 | 80.775 | 98 | 12.04 | 3.11 |
| F | 1 | 2.154 | 24.476 | 44.397 | 80.455 | 88 | 10.87 | 2.80 |
| F | 1 | 1.413 | 31.836 | 50.607 | 84.179 | 209 | 22.88 | 6.41 |
| F | 1 | 1.401 | 31.774 | 50.780 | 84.310 | 214 | 23.21 | 6.53 |
| F | 1 | 1.389 | 32.833 | 51.306 | 84.653 | 226 | 24.23 | 6.86 |
| F | 1 | 1.394 | 32.845 | 51.236 | 84.588 | 223 | 24.10 | 6.80 |
| F | 1 | 1.399 | 33.299 | 51.263 | 84.579 | 223 | 24.15 | 6.79 |
| F | 1 | 1.381 | 33.120 | 51.637 | 84.907 | 235 | 24.87 | 7.11 |
| F | 1 | 2.118 | 26.234 | 45.182 | 80.873 | 101 | 12.39 | 3.21 |
| F | 1 | 2.125 | 25.158 | 44.866 | 80.713 | 96 | 11.78 | 3.05 |
| F | 1 | 1.410 | 32.174 | 50.898 | 84.365 | 216 | 23.44 | 6.59 |
| F | 1 | 1.407 | 31.840 | 50.588 | 84.170 | 209 | 22.84 | 6.40 |
| F | 1 | 1.396 | 32.525 | 50.998 | 84.442 | 219 | 23.64 | 6.66 |
| F | 1 | 1.439 | 32.568 | 50.185 | 83.814 | 196 | 22.06 | 6.05 |
| F | 1 | 1.436 | 33.449 | 50.667 | 84.099 | 205 | 23.00 | 6.33 |
| F | 1 | 1.400 | 31.865 | 50.694 | 84.265 | 213 | 23.05 | 6.49 |
| F | 1 | 2.105 | 25.656 | 44.918 | 80.733 | 97 | 11.88 | 3.07 |
| F | 1 | 2.119 | 25.656 | 45.078 | 80.826 | 100 | 12.19 | 3.16 |
| F | 1 | 1.411 | 31.944 | 50.678 | 84.227 | 211 | 23.02 | 6.45 |
| F | 1 | 1.399 | 31.590 | 50.738 | 84.298 | 214 | 23.13 | 6.52 |
| F | 1 | 1.382 | 32.459 | 51.382 | 84.742 | 230 | 24.38 | 6.95 |
| F | 1 | 1.389 | 32.833 | 51.378 | 84.698 | 227 | 24.37 | 6.91 |
| F | 1 | 1.439 | 33.522 | 50.635 | 84.071 | 204 | 22.93 | 6.30 |
| F | 1 | 1.379 | 33.153 | 51.677 | 84.942 | 237 | 24.95 | 7.14 |
| F | 1 | 2.127 | 26.114 | 45.094 | 80.826 | 100 | 12.22 | 3.16 |
| F | 1 | 2.137 | 24.639 | 44.599 | 80.569 | 92 | 11.26 | 2.91 |
| F | 1 | 1.419 | 32.183 | 50.687 | 84.204 | 210 | 23.03 | 6.43 |
| F | 1 | 1.397 | 31.869 | 50.844 | 84.362 | 216 | 23.34 | 6.58 |
| F | 1 | 1.393 | 32.575 | 51.126 | 84.530 | 222 | 23.88 | 6.74 |
| F | 1 | 1.407 | 32.591 | 50.843 | 84.306 | 213 | 23.34 | 6.53 |
| F | 1 | 1.426 | 33.614 | 50.912 | 84.269 | 211 | 23.47 | 6.49 |
| Sn | 1 | 2.154 | 9.656 | 40.026 | 78.199 | 123 | 0.40 | 0.10 |
| Sn | 1 | 2.121 | 10.687 | 40.302 | 78.342 | 150 | 0.49 | 0.13 |
| Sn | 1 | 2.125 | 9.983 | 40.111 | 78.243 | 131 | 0.43 | 0.11 |
| Sn | 1 | 2.118 | 11.226 | 40.403 | 78.395 | 160 | 0.53 | 0.14 |
| Sn | 1 | 2.119 | 10.414 | 40.160 | 78.268 | 136 | 0.45 | 0.11 |
| Sn | 1 | 2.105 | 10.729 | 40.301 | 78.343 | 150 | 0.49 | 0.13 |
| Sn | 1 | 2.137 | 10.136 | 40.123 | 78.249 | 132 | 0.43 | 0.11 |
| Sn | 1 | 2.127 | 11.143 | 40.360 | 78.372 | 156 | 0.51 | 0.13 |

### Limits

As a test, six supercells were drawn from the harmonic phonons' own distribution of displacements, with zero-point motion. This is the rms force that the harmonic constants miss in them, as a share of the whole, at the first of 100, 300 and 600 K where it passes 40%. The test's supercell is smaller than the phonons', and has harmonic constants of its own. A large share need not shift an element's mean frequency much.

| T (K) | All atoms of S11 | B | O | F | Sn |
| --- | --- | --- | --- | --- | --- |
| 600 | 48% | 33% | 45% | 57% | 50% |

The motion is harmonic, so the peaks are symmetric. These values have no error bar of their own. With the force constants interpolated between the supercell's own wave vectors, S11 has imaginary modes down to 0.36i THz, which are left out of any sum that meets them. At q = (−1/18, −1/6, 2/9) in the conventional cell's reciprocal axes, interpolation gives 0.36i THz, and a supercell that holds that wave vector gives 0.35 THz. So that mode is an artefact of the interpolation. False softness tends to overstate the atoms' thermal motion, and makes other values that hang on the lowest modes less sure. In S11 48% of the rms force at 600 K isn't harmonic, so its values at that temperature and above are rough. No separate long-range electric term is added to the phonons, so the splitting of longitudinal from transverse optical modes is missing at Γ and rough near it. Neutrons are strongly absorbed by natural B, and that absorption is left out.
